# Simulated properties of Zn3Ga8Co, polymorph F1

Zn3Ga8Co is treated as an alloy, with no charges. A structure search gave the polymorphs and their orderings their names. “The learned potential” is the interatomic potential of that search. These logs supplement a report on the compound, whose other calculations supply the inputs that aren't derived here.

F1-1, one ordering of polymorph F1, as relaxed in r²SCAN+rVV10 with no U, in fractional coordinates:
I422; a 6.229, b 6.229, c 9.759, α 90.0, β 90.0, γ 90.0
Zn 4e 0.500 0.500 0.747
Zn 2a 0.000 0.000 0.000
Ga 16k 0.664 0.864 0.611
Co 2b 0.500 0.500 0.000
Zn has 10 neighbours at 2.41–2.81 Å; Ga has 8 neighbours at 2.51–2.81 Å; Co has 10 neighbours at 2.47–2.51 Å.

A calculation below may use another cell or other axes, or relax the structure again.

## Thermal expansion and heat capacity of polymorph F1

The phonons here are calculated in the learned interatomic potential that was used for the structure search.

A harmonic crystal doesn't expand. A real one does because its frequencies change with strain, so that straining it can lower the phonons' free energy at the cost of some elastic energy. Two routes are taken. The first expands to first order about the static structure, which gives every direction. The second finds the least of the free energy over several volumes, which also gives the bulk modulus against temperature, but it keeps the static shape of the cell at each volume. Neither includes the change of frequency that the phonons' own amplitudes bring.

Polymorph F1's values are those of ordering F1-1 (I422, 12 atoms) alone. It stands for 97% of the weight at 300 K, which is its own and that of any other orderings that weren't calculated and are assigned to it. It is periodic, so disorder among the sites isn't included.

### Polymorph F1

The ordering (I422, 12 atoms) was taken from DFT and relaxed again in the learned potential, since phonons need a structure at rest in the forces that are used. Its volume went from 15.777 to 16.223 Å³ per atom, a change of 2.8%, and the furthest that an atom moved within the cell was 0.011 Å. The conventional cell is then a = 6.245, b = 6.245 and c = 9.983 Å, with α = 90.0°, β = 90.0° and γ = 90.0°.

The force constants come from moving each of the 12 atoms of the primitive cell by ±0.02 Å along three axes, in a supercell of 360 atoms whose shortest repeat is 18.9 Å. On a mesh of 10×10×12 wave vectors, which avoids Γ, the frequencies reach 7.83 THz and average 3.88 THz. The lowest is 0.20 THz, so none is imaginary.

The mesh's modes are spread as follows, per atom of the crystal. Each mode is divided among the elements by their shares of its kinetic energy.

| Frequency (THz) | All | Co | Zn | Ga |
| --- | --- | --- | --- | --- |
| 0.00 to 0.26 | 0.0001 | 0.0000 | 0.0000 | 0.0001 |
| 0.26 to 0.52 | 0.0019 | 0.0001 | 0.0005 | 0.0013 |
| 0.52 to 0.78 | 0.0061 | 0.0004 | 0.0015 | 0.0042 |
| 0.78 to 1.04 | 0.0165 | 0.0009 | 0.0042 | 0.0114 |
| 1.04 to 1.30 | 0.0406 | 0.0017 | 0.0112 | 0.0276 |
| 1.30 to 1.57 | 0.1324 | 0.0024 | 0.0426 | 0.0874 |
| 1.57 to 1.83 | 0.1887 | 0.0023 | 0.0632 | 0.1232 |
| 1.83 to 2.09 | 0.0983 | 0.0015 | 0.0379 | 0.0590 |
| 2.09 to 2.35 | 0.1718 | 0.0018 | 0.0408 | 0.1292 |
| 2.35 to 2.61 | 0.1561 | 0.0017 | 0.0323 | 0.1221 |
| 2.61 to 2.87 | 0.1306 | 0.0023 | 0.0328 | 0.0955 |
| 2.87 to 3.13 | 0.1367 | 0.0021 | 0.0406 | 0.0940 |
| 3.13 to 3.39 | 0.1442 | 0.0023 | 0.0323 | 0.1096 |
| 3.39 to 3.65 | 0.1203 | 0.0023 | 0.0193 | 0.0987 |
| 3.65 to 3.91 | 0.1422 | 0.0039 | 0.0266 | 0.1118 |
| 3.91 to 4.17 | 0.2036 | 0.0118 | 0.0360 | 0.1558 |
| 4.17 to 4.44 | 0.1897 | 0.0142 | 0.0366 | 0.1390 |
| 4.44 to 4.70 | 0.1894 | 0.0107 | 0.0380 | 0.1408 |
| 4.70 to 4.96 | 0.1437 | 0.0064 | 0.0305 | 0.1069 |
| 4.96 to 5.22 | 0.1850 | 0.0091 | 0.0436 | 0.1323 |
| 5.22 to 5.48 | 0.1619 | 0.0060 | 0.0382 | 0.1177 |
| 5.48 to 5.74 | 0.0668 | 0.0029 | 0.0157 | 0.0483 |
| 5.74 to 6.00 | 0.0263 | 0.0050 | 0.0097 | 0.0115 |
| 6.00 to 6.26 | 0.0208 | 0.0068 | 0.0089 | 0.0051 |
| 6.26 to 6.52 | 0.0703 | 0.0392 | 0.0102 | 0.0209 |
| 6.52 to 6.78 | 0.1294 | 0.0813 | 0.0120 | 0.0362 |
| 6.78 to 7.05 | 0.0231 | 0.0083 | 0.0116 | 0.0032 |
| 7.05 to 7.31 | 0.0200 | 0.0091 | 0.0088 | 0.0021 |
| 7.31 to 7.57 | 0.0325 | 0.0033 | 0.0270 | 0.0021 |
| 7.57 to 7.83 | 0.0508 | 0.0104 | 0.0374 | 0.0030 |

#### Heat capacity and entropy

With x = hν/kT, a mode adds k·x²eˣ/(eˣ − 1)² to the heat capacity, k[x/(eˣ − 1) − ln(1 − e⁻ˣ)] to the entropy, and hν/2 + kT ln(1 − e⁻ˣ) to the free energy. These are averaged over the mesh, and given per atom. The mean square frequency is 17.72 THz², which corresponds to a Debye temperature of (h/k)·√(5⟨ν²⟩/3) = 261 K.

| T (K) | Free energy (meV) | Energy (meV) | Entropy (k) | Cv (k) | Cv (J/(g K)) |
| --- | --- | --- | --- | --- | --- |
| 0 | 24.07 | 24.07 | 0.0000 | 0.0000 | 0.0000 |
| 30 | 23.92 | 24.51 | 0.2274 | 0.5515 | 0.0677 |
| 40 | 23.64 | 25.13 | 0.4336 | 0.8988 | 0.1103 |
| 50 | 23.16 | 26.05 | 0.6699 | 1.2255 | 0.1504 |
| 75 | 21.05 | 29.41 | 1.2946 | 1.8501 | 0.2271 |
| 100 | 17.61 | 33.84 | 1.8835 | 2.2300 | 0.2737 |
| 125 | 12.98 | 38.91 | 2.4079 | 2.4595 | 0.3019 |
| 150 | 7.28 | 44.38 | 2.8700 | 2.6038 | 0.3196 |
| 200 | −6.81 | 55.99 | 3.6439 | 2.7641 | 0.3393 |
| 250 | −23.91 | 68.09 | 4.2703 | 2.8448 | 0.3492 |
| 300 | −43.47 | 80.45 | 4.7934 | 2.8906 | 0.3548 |
| 350 | −65.11 | 92.97 | 5.2412 | 2.9188 | 0.3583 |
| 400 | −88.55 | 105.59 | 5.6323 | 2.9375 | 0.3606 |
| 450 | −113.58 | 118.28 | 5.9791 | 2.9504 | 0.3621 |
| 500 | −140.02 | 131.01 | 6.2904 | 2.9597 | 0.3633 |
| 600 | −196.63 | 156.57 | 6.8312 | 2.9719 | 0.3648 |
| 700 | −257.52 | 182.22 | 7.2899 | 2.9793 | 0.3657 |
| 800 | −322.09 | 207.91 | 7.6881 | 2.9841 | 0.3663 |
| 900 | −389.89 | 233.64 | 8.0398 | 2.9875 | 0.3667 |
| 1000 | −460.55 | 259.40 | 8.3547 | 2.9898 | 0.3670 |

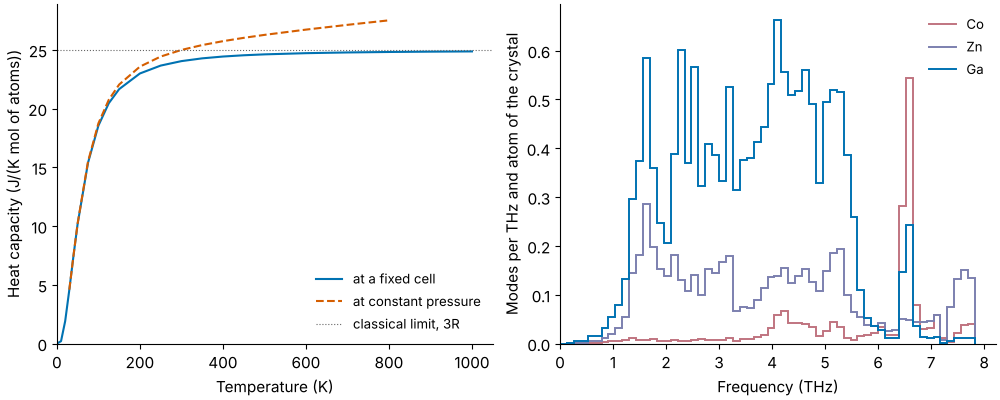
The lattice's heat capacity in F1 (left), and the density of the phonons from which it comes, divided among the elements by their shares of each mode's kinetic energy (right). The curve at constant pressure ends before the strain from warming passes 1.7% in the mean or 3% in one direction.

#### Stiffness

The cell was strained by ±0.6% in each of the six Voigt directions, with shears as engineering strains, and its atoms were relaxed each time. x, y and z are the Cartesian axes in which the conventional cell's unit vectors are a = (1.000, 0.000, 0.000), b = (0.000, 1.000, 0.000), c = (0.000, 0.000, 1.000). Stresses are in GPa, and positive in tension.

| Strain | xx | yy | zz | yz | xz | xy | Energy (meV/atom) | Largest shift (Å) |
| --- | --- | --- | --- | --- | --- | --- | --- | --- |
| +xx | 0.774 | 0.189 | 0.310 | 0.000 | 0.000 | 0.000 | 0.237 | 0.004 |
| −xx | −0.803 | −0.200 | −0.328 | 0.000 | 0.000 | 0.000 | 0.242 | 0.004 |
| +yy | 0.189 | 0.774 | 0.310 | 0.000 | 0.000 | 0.000 | 0.237 | 0.004 |
| −yy | −0.200 | −0.803 | −0.328 | 0.000 | 0.000 | 0.000 | 0.242 | 0.004 |
| +zz | 0.314 | 0.314 | 0.873 | 0.000 | 0.000 | 0.000 | 0.268 | 0.001 |
| −zz | −0.322 | −0.322 | −0.936 | 0.000 | 0.000 | 0.000 | 0.281 | 0.001 |
| +yz | −0.003 | 0.000 | 0.000 | 0.152 | 0.000 | 0.000 | 0.046 | 0.005 |
| −yz | −0.003 | 0.000 | 0.000 | −0.152 | 0.000 | 0.000 | 0.046 | 0.005 |
| +xz | 0.000 | −0.003 | 0.000 | 0.000 | 0.152 | 0.000 | 0.046 | 0.005 |
| −xz | 0.000 | −0.003 | 0.000 | 0.000 | −0.152 | 0.000 | 0.046 | 0.005 |
| +xy | −0.002 | −0.002 | −0.004 | 0.000 | 0.000 | 0.218 | 0.066 | 0.003 |
| −xy | −0.002 | −0.002 | −0.004 | 0.000 | 0.000 | −0.218 | 0.066 | 0.003 |

Each column of the stiffness is the difference between two such stresses over 0.012. So C₁₁ = (0.774 − (−0.803))/0.012 = 131.4 GPa. Making the matrix symmetric and giving it the relaxed structure's symmetry changes no entry by more than 0.1 GPa.

| C (GPa) | xx | yy | zz | yz | xz | xy |
| --- | --- | --- | --- | --- | --- | --- |
| xx | 131.4 | 32.4 | 53.1 | 0.0 | 0.0 | 0.0 |
| yy | 32.4 | 131.4 | 53.1 | 0.0 | 0.0 | 0.0 |
| zz | 53.1 | 53.1 | 150.8 | 0.0 | 0.0 | 0.0 |
| yz | 0.0 | 0.0 | 0.0 | 25.3 | 0.0 | 0.0 |
| xz | 0.0 | 0.0 | 0.0 | 0.0 | 25.3 | 0.0 |
| xy | 0.0 | 0.0 | 0.0 | 0.0 | 0.0 | 36.4 |

Its least eigenvalue is 25.3 GPa, so it resists every strain. Its inverse is the compliance S, and one over the sum of S's upper left nine entries is the static bulk modulus under even pressure, 75.3 GPa.

#### Grüneisen parameters

The force constants were calculated again in each of the twelve strained cells. A mode with eigenvector e and angular frequency ω then has γᵢ = −⟨e|∂D/∂εᵢ|e⟩/(2ω²) = −∂ln ω/∂εᵢ, where D is the dynamical matrix, and its volume parameter is the mean of γ along x, y and z. The optical modes at Γ are these. Each tensor is given the relaxed structure's symmetry, since a supercell can have less. Modes within 0.005 THz share their mean.

| Mode | THz | Mostly | γ xx | γ yy | γ zz | γ volume |
| --- | --- | --- | --- | --- | --- | --- |
| 4 | 1.60 | Ga 62% | 4.03 | 4.03 | 0.47 | 2.84 |
| 5 | 1.61 | Ga 62% | 3.86 | 3.86 | 0.43 | 2.72 |
| 6 | 2.04 | Zn 58% | 3.59 | 3.59 | 2.01 | 3.06 |
| 7 | 2.04 | Zn 58% | 3.59 | 3.59 | 2.01 | 3.06 |
| 8 | 2.33 | Ga 89% | 0.88 | 0.88 | 2.39 | 1.38 |
| 9 | 2.33 | Ga 89% | 0.88 | 0.88 | 2.39 | 1.38 |
| 10 | 2.47 | Ga 100% | 3.48 | 3.48 | −0.59 | 2.12 |
| 11 | 3.00 | Ga 73% | 1.87 | 1.87 | 3.36 | 2.37 |
| 12 | 3.14 | Ga 90% | 1.26 | 1.26 | 1.65 | 1.39 |
| 13 | 3.14 | Ga 90% | 1.26 | 1.26 | 1.65 | 1.39 |
| 14 | 3.21 | Ga 100% | 2.72 | 2.72 | 1.58 | 2.34 |
| 15 | 3.40 | Ga 70% | 2.26 | 2.26 | 1.54 | 2.02 |
| 16 | 3.46 | Zn 67% | 2.62 | 2.62 | 1.23 | 2.16 |
| 17 | 3.47 | Zn 67% | 2.62 | 2.62 | 1.23 | 2.16 |
| 18 | 3.68 | Ga 100% | 1.83 | 1.83 | 2.91 | 2.19 |
| 19 | 3.82 | Ga 72% | 1.14 | 1.14 | 4.30 | 2.19 |
| 20 | 3.83 | Ga 100% | 1.86 | 1.86 | 2.38 | 2.04 |
| 21 | 3.93 | Ga 78% | 2.01 | 2.01 | 1.89 | 1.97 |
| 22 | 3.93 | Ga 78% | 2.01 | 2.01 | 1.89 | 1.97 |
| 23 | 4.53 | Ga 66% | 1.40 | 1.40 | 1.91 | 1.57 |
| 24 | 4.66 | Ga 57% | 1.62 | 1.62 | 2.58 | 1.94 |
| 25 | 4.66 | Ga 57% | 1.62 | 1.62 | 2.58 | 1.94 |
| 26 | 4.91 | Ga 89% | 1.27 | 1.27 | 2.51 | 1.68 |
| 27 | 5.08 | Ga 100% | 1.65 | 1.65 | 1.62 | 1.64 |
| 28 | 5.16 | Ga 100% | 1.69 | 1.69 | 2.37 | 1.92 |
| 29 | 5.34 | Ga 49% | 2.35 | 2.35 | 1.50 | 2.07 |
| 30 | 5.34 | Ga 49% | 2.35 | 2.35 | 1.50 | 2.07 |
| 31 | 5.47 | Ga 89% | 0.77 | 0.77 | 3.94 | 1.83 |
| 32 | 6.11 | Co 49% | 1.20 | 1.20 | 4.10 | 2.17 |
| 33 | 6.48 | Co 61% | 2.41 | 2.41 | 1.44 | 2.09 |
| 34 | 6.48 | Co 61% | 2.41 | 2.41 | 1.44 | 2.09 |
| 35 | 6.60 | Ga 50% | 1.31 | 1.31 | 2.41 | 1.68 |
| 36 | 7.57 | Zn 77% | 0.53 | 0.53 | 4.83 | 1.96 |

Over the whole mesh, with the branches numbered by frequency at each wave vector:

| Branch | Range (THz) | Mean γ | Its standard deviation | Heat capacity at 300 K (k) | Mostly |
| --- | --- | --- | --- | --- | --- |
| 1 | 0.20 to 1.55 | 2.22 | 0.28 | 0.997 | Ga 67% |
| 2 | 0.29 to 1.57 | 2.15 | 0.29 | 0.996 | Ga 69% |
| 3 | 0.46 to 1.68 | 2.43 | 0.24 | 0.995 | Ga 64% |
| 4 | 1.49 to 1.83 | 2.46 | 0.30 | 0.994 | Ga 67% |
| 5 | 1.61 to 1.98 | 2.47 | 0.30 | 0.993 | Ga 60% |
| 6 | 1.69 to 2.18 | 2.19 | 0.38 | 0.991 | Ga 60% |
| 7 | 2.05 to 2.37 | 1.98 | 0.27 | 0.990 | Ga 75% |
| 8 | 2.19 to 2.39 | 1.94 | 0.18 | 0.989 | Ga 81% |
| 9 | 2.30 to 2.64 | 2.04 | 0.20 | 0.987 | Ga 76% |
| 10 | 2.44 to 2.75 | 1.96 | 0.12 | 0.986 | Ga 78% |
| 11 | 2.63 to 2.99 | 1.95 | 0.15 | 0.984 | Ga 74% |
| 12 | 2.79 to 3.12 | 2.07 | 0.14 | 0.982 | Ga 73% |
| 13 | 2.89 to 3.24 | 2.17 | 0.13 | 0.980 | Ga 68% |
| 14 | 3.09 to 3.33 | 2.21 | 0.11 | 0.979 | Ga 70% |
| 15 | 3.18 to 3.57 | 2.11 | 0.14 | 0.976 | Ga 81% |
| 16 | 3.32 to 3.74 | 1.94 | 0.18 | 0.974 | Ga 84% |
| 17 | 3.50 to 3.96 | 2.03 | 0.10 | 0.971 | Ga 79% |
| 18 | 3.59 to 4.08 | 1.95 | 0.12 | 0.969 | Ga 77% |
| 19 | 3.73 to 4.15 | 1.94 | 0.12 | 0.967 | Ga 75% |
| 20 | 3.84 to 4.29 | 1.91 | 0.10 | 0.965 | Ga 80% |
| 21 | 3.93 to 4.35 | 1.86 | 0.09 | 0.963 | Ga 73% |
| 22 | 3.94 to 4.42 | 1.89 | 0.09 | 0.962 | Ga 73% |
| 23 | 4.27 to 4.52 | 1.88 | 0.09 | 0.959 | Ga 75% |
| 24 | 4.42 to 4.68 | 1.84 | 0.07 | 0.957 | Ga 73% |
| 25 | 4.50 to 4.82 | 1.84 | 0.07 | 0.955 | Ga 73% |
| 26 | 4.61 to 4.99 | 1.83 | 0.12 | 0.953 | Ga 79% |
| 27 | 4.63 to 5.09 | 1.95 | 0.11 | 0.950 | Ga 72% |
| 28 | 4.86 to 5.19 | 1.89 | 0.10 | 0.947 | Ga 76% |
| 29 | 5.10 to 5.32 | 1.97 | 0.08 | 0.944 | Ga 64% |
| 30 | 5.16 to 5.40 | 1.93 | 0.07 | 0.942 | Ga 71% |
| 31 | 5.35 to 5.57 | 1.85 | 0.07 | 0.939 | Ga 79% |
| 32 | 5.43 to 6.11 | 1.86 | 0.10 | 0.932 | Ga 53% |
| 33 | 6.13 to 6.62 | 2.00 | 0.06 | 0.916 | Co 55% |
| 34 | 6.48 to 6.65 | 2.01 | 0.03 | 0.913 | Co 67% |
| 35 | 6.51 to 7.20 | 2.01 | 0.06 | 0.906 | Co 47% |
| 36 | 7.40 to 7.83 | 1.93 | 0.04 | 0.885 | Zn 77% |

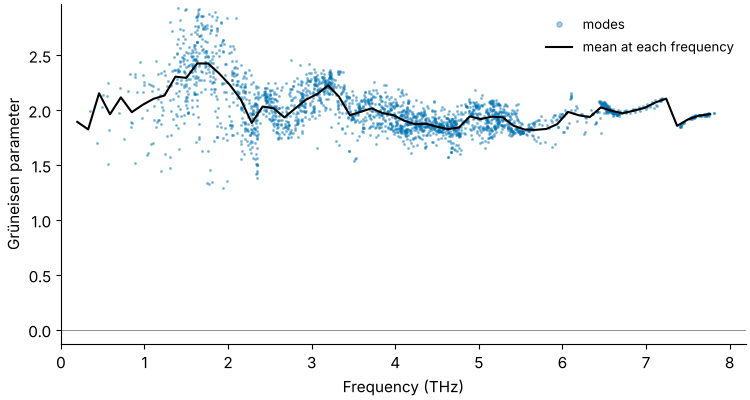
The volume Grüneisen parameters of 2,500 modes of F1 picked at random from the mesh, of which 8 lie outside the plot. A positive one softens as the crystal swells. Modes with a negative one hold 0.0% of the heat capacity at 300 K.

#### Expansion to first order

Warming at a fixed cell builds up a thermal pressure, positive in compression, whose slope with temperature is Σ c·γᵢ/V over the modes, where c is a mode's heat capacity. Letting the cell yield turns that into α = S·Σ c·γ/V. At 300 K, Cv = 2.8906 k per atom and V = 16.223 Å³ per atom, so Cv/V = 2.4600 MPa/K.

| Direction | γ, weighted by heat capacity | Thermal pressure's slope (MPa/K) | α (10⁻⁶/K) |
| --- | --- | --- | --- |
| xx | 1.979 | 4.869 | 24.10 |
| yy | 1.979 | 4.869 | 24.10 |
| zz | 2.102 | 5.171 | 17.33 |
| yz | 0.000 | 0.000 | 0.00 |
| xz | 0.000 | 0.000 | 0.00 |
| xy | 0.000 | 0.000 | 0.00 |

The first three add up to a volume coefficient of 65.5×10⁻⁶/K, and the shears are engineering strains. The tensor's principal values are 17.3, 24.1, 24.1×10⁻⁶/K. Zero-point motion alone swells the static cell by 0.61% in volume. The heat capacity at constant pressure adds T·V·α·C·α, which is 0.1143 k per atom at 300 K.

| T (K) | γ = αBV/Cv | α along a (10⁻⁶/K) | along b | along c | α volume | Volume over the static one (%) | Cp (J/(K mol of atoms)) |
| --- | --- | --- | --- | --- | --- | --- | --- |
| 30 | 2.237 | 6.66 | 6.66 | 0.61 | 13.93 | 0.620 | 4.590 |
| 40 | 2.171 | 9.93 | 9.93 | 2.18 | 22.04 | 0.639 | 7.487 |
| 50 | 2.126 | 12.67 | 12.67 | 4.08 | 29.42 | 0.664 | 10.222 |
| 75 | 2.067 | 17.38 | 17.38 | 8.43 | 43.19 | 0.756 | 15.486 |
| 100 | 2.041 | 19.98 | 19.98 | 11.45 | 51.41 | 0.876 | 18.736 |
| 125 | 2.028 | 21.47 | 21.47 | 13.40 | 56.34 | 1.011 | 20.742 |
| 150 | 2.021 | 22.37 | 22.37 | 14.68 | 59.43 | 1.156 | 22.040 |
| 200 | 2.013 | 23.35 | 23.35 | 16.14 | 62.85 | 1.463 | 23.564 |
| 250 | 2.009 | 23.83 | 23.83 | 16.90 | 64.56 | 1.782 | 24.422 |
| 300 | 2.007 | 24.10 | 24.10 | 17.33 | 65.54 | 2.107 | 24.984 |
| 350 | 2.006 | 24.27 | 24.27 | 17.60 | 66.14 | 2.436 | 25.398 |
| 400 | 2.005 | 24.38 | 24.38 | 17.78 | 66.53 | 2.768 | 25.730 |
| 450 | 2.005 | 24.45 | 24.45 | 17.90 | 66.80 | 3.101 | 26.013 |
| 500 | 2.004 | 24.51 | 24.51 | 17.99 | 67.00 | 3.436 | 26.265 |
| 600 | 2.004 | 24.58 | 24.58 | 18.11 | 67.26 | 4.107 | 26.714 |
| 700 | 2.003 | 24.62 | 24.62 | 18.18 | 67.42 | 4.781 | 27.120 |
| 800 | 2.003 | 24.65 | 24.65 | 18.23 | 67.52 | 5.456 | 27.504 |

Under 30 K the mesh is too coarse for the few modes that count. By 900 K the strain from warming has passed 1.7% in the mean or 3% in one direction, and a theory of first order gives no value.

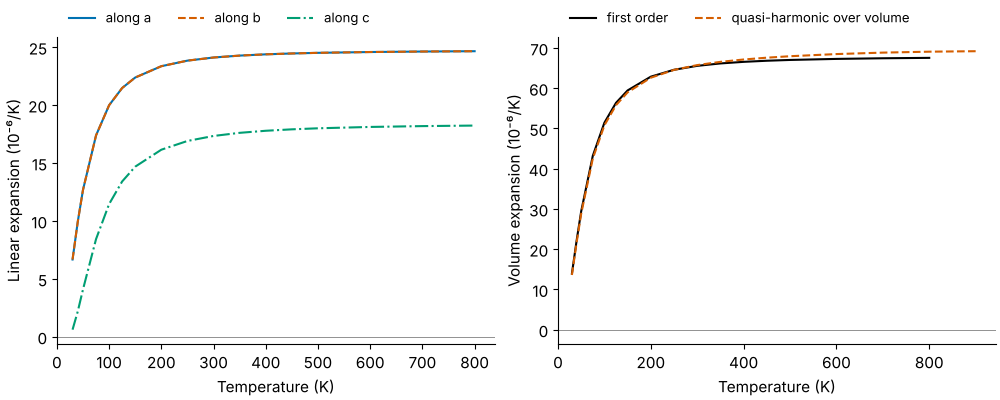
The coefficients of thermal expansion of F1, along the conventional cell's axes to first order (left) and of its volume (right). The first-order curves end before the strain from warming passes 1.7% in the mean or 3% in one direction. The quasi-harmonic curve ends where its least free energy leaves the volumes in the fit, or at 1,000 K.

#### The quasi-harmonic approximation over volume

At each of these volumes the cell's shape and the atoms were relaxed in the static potential, and the phonons were calculated again. Energies are in meV per atom, the static one being measured from the static minimum.

| Change (%) | Volume (Å³/atom) | Static energy | Static pressure (GPa) | Lowest mode (THz) | Mean (THz) | Phonons' free energy at 0 K | 300 K | 600 K | 900 K | In the fit |
| --- | --- | --- | --- | --- | --- | --- | --- | --- | --- | --- |
| −3.5 | 15.655 | 5.04 | 2.955 | 0.22 | 4.155 | 25.78 | −37.75 | −185.51 | −373.30 | yes |
| −2.0 | 15.898 | 1.59 | 1.606 | 0.22 | 4.035 | 25.03 | −40.19 | −190.25 | −380.38 | yes |
| −1.0 | 16.061 | 0.39 | 0.777 | 0.21 | 3.957 | 24.54 | −41.85 | −193.48 | −385.20 | yes |
| 0.0 | 16.223 | 0.00 | 0.000 | 0.21 | 3.881 | 24.07 | −43.46 | −196.62 | −389.88 | yes |
| 1.0 | 16.385 | 0.37 | −0.733 | 0.20 | 3.809 | 23.63 | −45.01 | −199.65 | −394.40 | yes |
| 2.0 | 16.547 | 1.47 | −1.420 | 0.20 | 3.742 | 23.21 | −46.41 | −202.36 | −398.45 | yes |
| 3.5 | 16.791 | 4.36 | −2.375 | 0.19 | 3.633 | 22.54 | −48.92 | −207.28 | −405.80 | yes |
| 5.0 | 17.034 | 8.65 | −3.253 | 0.18 | 3.542 | 21.97 | −50.98 | −211.29 | −411.79 | yes |
| 7.0 | 17.358 | 16.33 | −4.323 | 0.18 | 3.424 | 21.24 | −53.70 | −216.63 | −419.76 | yes |
| 9.5 | 17.764 | 28.73 | −5.447 | 0.16 | 3.252 | 20.17 | −58.27 | −225.60 | −433.17 | no |

Modes that are imaginary or under 0.1 THz are left out of the sums, and take their entropy with them. So the fit uses the longest run of volumes round the static one in which a real lowest mode keeps a third of its frequency, the share that is left out changes by under 0.05%, the cell relaxed, and the results lie on smooth curves.

The static energy is fitted by a third-order Birch–Murnaghan curve, which gives the calculated pressures within 0.02 GPa, and the phonons' free energy by a parabola, which misses it at 300 K by at most 0.139 meV per atom. Their sum F is least at the equilibrium volume. There B = V·∂²F/∂V², α = (∂s/∂V)/B with s the entropy, and Cp = Cv + T·V·B·α².

| T (K) | Volume (Å³/atom) | B (GPa) | α volume (10⁻⁶/K) | The same to first order | Cp (J/(K mol of atoms)) |
| --- | --- | --- | --- | --- | --- |
| 0 | 16.3207 | 74.8 | 0.0 | 0.0 | 0.000 |
| 50 | 16.3296 | 74.5 | 28.8 | 29.4 | 10.382 |
| 75 | 16.3445 | 74.2 | 42.5 | 43.2 | 15.652 |
| 100 | 16.3637 | 73.9 | 50.8 | 51.4 | 18.884 |
| 125 | 16.3854 | 73.5 | 55.8 | 56.3 | 20.868 |
| 150 | 16.4088 | 73.2 | 59.0 | 59.4 | 22.147 |
| 200 | 16.4591 | 72.4 | 62.6 | 62.8 | 23.640 |
| 250 | 16.5115 | 71.7 | 64.5 | 64.6 | 24.474 |
| 300 | 16.5655 | 71.0 | 65.7 | 65.5 | 25.017 |
| 350 | 16.6205 | 70.3 | 66.5 | 66.1 | 25.415 |
| 400 | 16.6758 | 69.6 | 67.1 | 66.5 | 25.733 |
| 450 | 16.7321 | 69.0 | 67.6 | 66.8 | 26.002 |
| 500 | 16.7891 | 68.3 | 67.9 | 67.0 | 26.241 |
| 600 | 16.9041 | 67.0 | 68.5 | 67.3 | 26.662 |
| 700 | 17.0204 | 65.8 | 68.8 | 67.4 | 27.037 |
| 800 | 17.1383 | 64.7 | 69.1 | 67.5 | 27.384 |
| 900 | 17.2571 | 63.7 | 69.2 | none | 27.710 |

By 1000 K the least free energy has left the volumes in the fit, and no value is given.

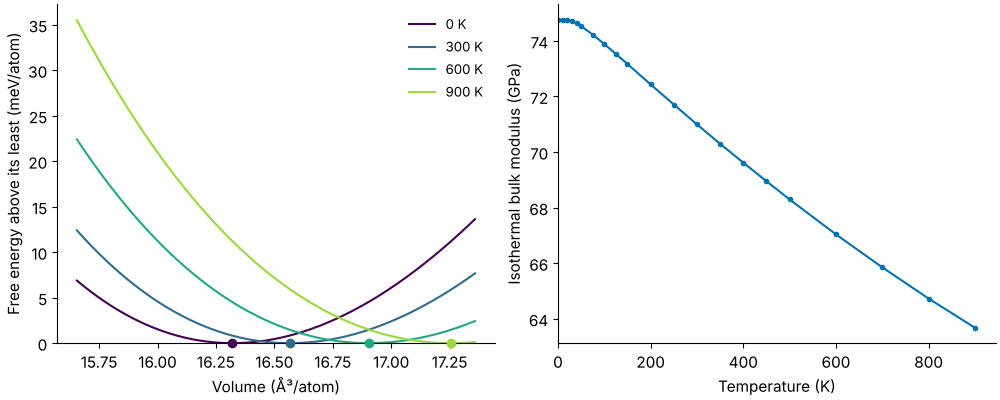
The fitted quasi-harmonic free energy of F1 against volume, each curve measured from its own lowest value, with a dot on each minimum that lies inside the range (left). The bulk modulus is the curvature at the minimum (right).

#### Error bars

The first-order calculation was repeated with a supercell of 156 atoms, a mesh of 8×8×8 and strains of ±1.0%. Its lowest mode is 0.25 THz. At 300 K the two runs give the following.

| Run | α along a (10⁻⁶/K) | along b | along c | α volume | γ = αBV/Cv | Static B (GPa) | Cp (J/(K mol of atoms)) | Entropy (J/(K mol of atoms)) |
| --- | --- | --- | --- | --- | --- | --- | --- | --- |
| Main | 24.10 | 24.10 | 17.33 | 65.54 | 2.01 | 75.35 | 24.98 | 39.85 |
| Repeated | 23.00 | 23.00 | 18.17 | 64.16 | 1.97 | 75.52 | 24.95 | 39.86 |

The fit over volume was repeated without an outer volume.

| Fit | B (GPa) | α volume (10⁻⁶/K) |
| --- | --- | --- |
| All volumes | 71.00 | 65.72 |
| Without the smallest | 71.29 | 65.61 |
| Without the largest | 70.20 | 67.04 |

| Value | Source | Arithmetic | Change |
| --- | --- | --- | --- |
| Volume expansion, first order (10⁻⁶/K) | supercell, mesh and strain | 64.16 − 65.54 | −1.38 |
| Volume expansion, first order (10⁻⁶/K) | the two theories | 65.72 − 65.54 | 0.18 |
| Volume expansion, quasi-harmonic over volume (10⁻⁶/K) | the two theories | 65.54 − 65.72 | −0.18 |
| Volume expansion, quasi-harmonic over volume (10⁻⁶/K) | the fit's range | 67.04 − 65.72 | 1.32 |
| Grüneisen parameter, αBV/Cv | supercell, mesh and strain | 1.97 − 2.01 | −0.04 |
| Grüneisen parameter, αBV/Cv | the two theories | 0.18 × 0.0306, which is BV/Cv in 10⁶ K | 0.01 |
| Cp (J/(K mol of atoms)) | supercell, mesh and strain | 24.95 − 24.98 | −0.03 |
| Cp (J/(K mol of atoms)) | the expansion's bar | 2 × 1.39/65.54 × 0.95, which is Cp − Cv | 0.04 |
| Vibrational entropy (J/(K mol of atoms)) | supercell, mesh and strain | 39.86 − 39.85 | 0.01 |
| Static bulk modulus (GPa) | supercell, mesh and strain | 75.52 − 75.35 | 0.17 |
| Bulk modulus, quasi-harmonic over volume (GPa) | the fit's range | 70.20 − 71.00 | −0.80 |

A value's bar is the root of the sum of the squares of its changes, and at least one in the last place that is printed.

### The polymorph's values

| At 300 K | Value | Error bar | The bar covers |
| --- | --- | --- | --- |
| Volume expansion, first order (10⁻⁶/K) | 65.5 | ±1.4 | supercell, mesh and strain; the two theories |
| Volume expansion, quasi-harmonic over volume (10⁻⁶/K) | 65.7 | ±1.3 | the two theories; the fit's range |
| Grüneisen parameter, αBV/Cv | 2.01 | ±0.04 | supercell, mesh and strain; the two theories |
| Cp (J/(K mol of atoms)) | 24.98 | ±0.05 | supercell, mesh and strain; the expansion's bar |
| Vibrational entropy (J/(K mol of atoms)) | 39.85 | ±0.01 | supercell, mesh and strain |
| Static bulk modulus (GPa) | 75.3 | ±0.2 | supercell, mesh and strain |
| Bulk modulus, quasi-harmonic over volume (GPa) | 71.0 | ±0.8 | the fit's range |
| Cp (J/(g K)) | 0.369 | ±0.001 | supercell, mesh and strain; the expansion's bar |
| Debye temperature of the hot limit, from the mean square frequency (K) | 261 | not calculated | nothing |

The linear expansion of F1 at 300 K, to first order and in 10⁻⁶/K, is:

| Run | Along a | Along b | Along c | Least principal value | Middle | Greatest |
| --- | --- | --- | --- | --- | --- | --- |
| Main | 24.1 | 24.1 | 17.3 | 17.3 | 24.1 | 24.1 |
| Repeated with other settings | 23.0 | 23.0 | 18.2 | 18.2 | 23.0 | 23.0 |

As a test, six supercells were drawn from the harmonic phonons' own distribution of displacements, with zero-point motion. This is the rms force that the harmonic constants miss in them, as a share of the whole, at the first of 100, 300 and 600 K where it passes 40%. A large share need not shift an element's mean frequency much.

| T (K) | All atoms of F1 | Co | Zn | Ga |
| --- | --- | --- | --- | --- |
| 600 | 47% | 39% | 46% | 48% |

No bar covers anharmonicity beyond the quasi-harmonic level or the functional's error. In F1 47% of the rms force at 600 K isn't harmonic, so its values at that temperature and above are rough. Values above room temperature assume that the phase survives. The electrons' heat capacity is left out.

## Thermal conductivity of the lattice of polymorph F1

The phonons here are calculated in the learned interatomic potential that was used for the structure search.

Phonons carry heat in two ways. Each mode travels as a particle until it is scattered, which gives κ = Σ c·v·v·τ/V from its heat capacity c, group velocity v and lifetime τ. Where branches lie closer together than their widths, heat also passes between them like a wave. That second part, the coherence, comes from the terms of the Green–Kubo formula that join two different branches at one wave vector, each weighted by a Lorentzian of their difference in frequency with the sum of their widths. It is negligible in simple crystals, but its share grows with temperature, and it can dominate in large or soft cells. Both need the modes' widths, and so the cubic part of the energy.

Polymorph F1's values are those of ordering F1-1 (I422, 12 atoms) alone. It stands for 97% of the weight at 300 K, which is its own and that of any other orderings that weren't calculated and are assigned to it. It is periodic, so disorder among the sites isn't included.

### Polymorph F1

The structure (12 atoms in the primitive cell) is at rest in the potential, and its harmonic constants come from a supercell of 360 atoms.

#### How anharmonic it is

Six supercells were drawn at each temperature from the harmonic phonons' own distribution of displacements, with zero-point motion and without modes under 0.3 THz. The measure is the rms of the force that the harmonic constants miss, over the rms of the whole force. Perturbation theory is taken here to be rough where that passes 0.4.

| T (K) | All atoms | Co | Zn | Ga |
| --- | --- | --- | --- | --- |
| 100 | 0.196 | 0.170 | 0.191 | 0.205 |
| 300 | 0.323 | 0.309 | 0.298 | 0.337 |
| 600 | 0.466 | 0.386 | 0.463 | 0.481 |

#### Third-order force constants

Each atom of the primitive cell was moved by ±0.03 Å along each axis, together with each atom within 5.39 Å of it, in a supercell of 96 atoms. That took 17,712 supercells. From the force F on a third atom, Φ = −[F(+,+) − F(+,−) − F(−,+) + F(−,−)]/(4h²), where h is the step. The constants were kept for the 10,212 ordered sets of three atoms, the first in the primitive cell, that all lie within that range of one another. They should not depend on the order of the three, and averaging over the orders changed them by 3.33%. They should also sum to zero over any one atom, since moving the whole crystal costs nothing. The cut-off breaks that rule slightly, and restoring it changed them by 2.14%.

#### Widths

A mode decays into two others, or merges with one, at a rate given by the golden rule, and its width is that rate over 2π. The sum runs over a mesh of 810 wave vectors, of which 90 are distinct, with tetrahedra for the conservation of energy. Natural isotopes add a width that doesn't depend on temperature. Widths here are full widths in THz, and a lifetime is τ = 1/(2π × width). These are the optical modes at Γ. The rule fails for a mode that is wider than its frequency, and overstates the isotopes' width in a flat branch. Modes within 0.005 THz, as those are that symmetry makes equal, share their mean width.

| Mode | THz | Width at 100 K | 300 K | 600 K | From isotopes | Lifetime at 300 K (ps) |
| --- | --- | --- | --- | --- | --- | --- |
| 4 | 1.60 | 0.0455 | 0.1575 | 0.3195 | 0.0013 | 1.00 |
| 5 | 1.61 | 0.0526 | 0.1809 | 0.3668 | 0.0012 | 0.874 |
| 6 | 2.04 | 0.0499 | 0.1762 | 0.3582 | 0.0009 | 0.899 |
| 7 | 2.04 | 0.0499 | 0.1762 | 0.3582 | 0.0009 | 0.899 |
| 8 | 2.33 | 0.0241 | 0.0860 | 0.1750 | 0.0019 | 1.81 |
| 9 | 2.33 | 0.0241 | 0.0860 | 0.1750 | 0.0019 | 1.81 |
| 10 | 2.47 | 0.0574 | 0.2040 | 0.4149 | 0.0007 | 0.778 |
| 11 | 3.00 | 0.0753 | 0.2450 | 0.4945 | 0.0009 | 0.647 |
| 12 | 3.14 | 0.0434 | 0.1564 | 0.3189 | 0.0005 | 1.01 |
| 13 | 3.14 | 0.0434 | 0.1564 | 0.3189 | 0.0005 | 1.01 |
| 14 | 3.21 | 0.1983 | 0.5930 | 1.1863 | 0.0020 | 0.267 |
| 15 | 3.40 | 0.1323 | 0.4370 | 0.8835 | 0.0009 | 0.363 |
| 16 | 3.47 | 0.0544 | 0.1809 | 0.3661 | 0.0008 | 0.876 |
| 17 | 3.47 | 0.0544 | 0.1809 | 0.3661 | 0.0008 | 0.876 |
| 18 | 3.68 | 0.1524 | 0.4639 | 0.9299 | 0.0012 | 0.342 |
| 19 | 3.82 | 0.0543 | 0.1732 | 0.3490 | 0.0013 | 0.912 |
| 20 | 3.83 | 0.1036 | 0.3260 | 0.6560 | 0.0013 | 0.486 |
| 21 | 3.93 | 0.0593 | 0.1878 | 0.3781 | 0.0014 | 0.841 |
| 22 | 3.93 | 0.0593 | 0.1878 | 0.3781 | 0.0014 | 0.841 |
| 23 | 4.53 | 0.0351 | 0.1079 | 0.2167 | 0.0019 | 1.45 |
| 24 | 4.66 | 0.1103 | 0.3108 | 0.6178 | 0.0025 | 0.508 |
| 25 | 4.66 | 0.1103 | 0.3108 | 0.6178 | 0.0025 | 0.508 |
| 26 | 4.91 | 0.0905 | 0.2553 | 0.5077 | 0.0016 | 0.620 |
| 27 | 5.08 | 0.0646 | 0.1785 | 0.3540 | 0.0028 | 0.878 |
| 28 | 5.16 | 0.1328 | 0.3648 | 0.7232 | 0.0014 | 0.435 |
| 29 | 5.34 | 0.1392 | 0.3899 | 0.7747 | 0.0021 | 0.406 |
| 30 | 5.34 | 0.1392 | 0.3899 | 0.7747 | 0.0021 | 0.406 |
| 31 | 5.47 | 0.1224 | 0.3334 | 0.6604 | 0.0033 | 0.473 |
| 32 | 6.11 | 0.1116 | 0.3006 | 0.5945 | 0.0014 | 0.527 |
| 33 | 6.48 | 0.1501 | 0.3948 | 0.7788 | 0.0015 | 0.402 |
| 34 | 6.48 | 0.1501 | 0.3948 | 0.7788 | 0.0015 | 0.402 |
| 35 | 6.60 | 0.1451 | 0.3775 | 0.7435 | 0.0049 | 0.416 |
| 36 | 7.57 | 0.1418 | 0.3518 | 0.6891 | 0.0292 | 0.418 |

Over the whole mesh at 300 K, with the branches numbered by frequency and the means weighted by heat capacity:

| Branch | Mean THz | Heat capacity (kJ/(m³ K)) | Mean speed (km/s) | Mean width (THz) | Particle conductivity (mW/(m K)) |
| --- | --- | --- | --- | --- | --- |
| 1 | 1.23 | 70.6 | 0.924 | 0.0655 | 140.2 |
| 2 | 1.34 | 70.6 | 0.920 | 0.0712 | 177.8 |
| 3 | 1.55 | 70.5 | 0.512 | 0.1137 | 187.7 |
| 4 | 1.68 | 70.5 | 0.418 | 0.1172 | 9.3 |
| 5 | 1.80 | 70.4 | 0.516 | 0.1281 | 16.0 |
| 6 | 2.01 | 70.3 | 0.606 | 0.1121 | 36.9 |
| 7 | 2.19 | 70.2 | 0.521 | 0.1165 | 19.6 |
| 8 | 2.31 | 70.1 | 0.259 | 0.1312 | 2.6 |
| 9 | 2.46 | 70.0 | 0.389 | 0.1319 | 9.3 |
| 10 | 2.58 | 69.9 | 0.322 | 0.1352 | 4.2 |
| 11 | 2.76 | 69.8 | 0.458 | 0.1474 | 7.5 |
| 12 | 2.90 | 69.7 | 0.394 | 0.1890 | 4.5 |
| 13 | 3.04 | 69.5 | 0.445 | 0.2160 | 4.6 |
| 14 | 3.19 | 69.4 | 0.328 | 0.2789 | 2.3 |
| 15 | 3.37 | 69.2 | 0.558 | 0.2520 | 6.5 |
| 16 | 3.53 | 69.1 | 0.504 | 0.2173 | 5.5 |
| 17 | 3.73 | 68.9 | 0.590 | 0.2669 | 5.9 |
| 18 | 3.87 | 68.7 | 0.525 | 0.2396 | 4.9 |
| 19 | 4.00 | 68.6 | 0.531 | 0.2113 | 6.1 |
| 20 | 4.09 | 68.4 | 0.449 | 0.2339 | 3.9 |
| 21 | 4.19 | 68.3 | 0.434 | 0.2041 | 4.0 |
| 22 | 4.29 | 68.2 | 0.419 | 0.1966 | 4.1 |
| 23 | 4.42 | 68.0 | 0.483 | 0.2231 | 4.8 |
| 24 | 4.55 | 67.9 | 0.467 | 0.2264 | 4.3 |
| 25 | 4.68 | 67.7 | 0.375 | 0.2351 | 2.9 |
| 26 | 4.79 | 67.6 | 0.439 | 0.2518 | 3.2 |
| 27 | 4.93 | 67.4 | 0.469 | 0.2801 | 3.5 |
| 28 | 5.06 | 67.2 | 0.448 | 0.2696 | 3.5 |
| 29 | 5.19 | 67.0 | 0.299 | 0.2979 | 1.3 |
| 30 | 5.29 | 66.8 | 0.326 | 0.2910 | 1.6 |
| 31 | 5.44 | 66.6 | 0.343 | 0.2908 | 1.7 |
| 32 | 5.78 | 66.1 | 0.877 | 0.2953 | 13.3 |
| 33 | 6.45 | 65.0 | 0.360 | 0.3872 | 1.8 |
| 34 | 6.57 | 64.7 | 0.177 | 0.4385 | 0.3 |
| 35 | 6.84 | 64.2 | 1.299 | 0.3951 | 18.8 |
| 36 | 7.61 | 62.8 | 0.744 | 0.3196 | 7.0 |

The heat capacity comes to 2.46 MJ/(m³ K), and the last column to 0.732 W/(m K). The mean mode moves at 0.50 km/s and has a width of 0.22 THz, against a mean spacing between branches of 7.83/36 = 0.22 THz. Weighted by the particle conductivity, the median speed is 1.85 km/s, the median lifetime 6.4 ps and the median mean free path 13 nm.

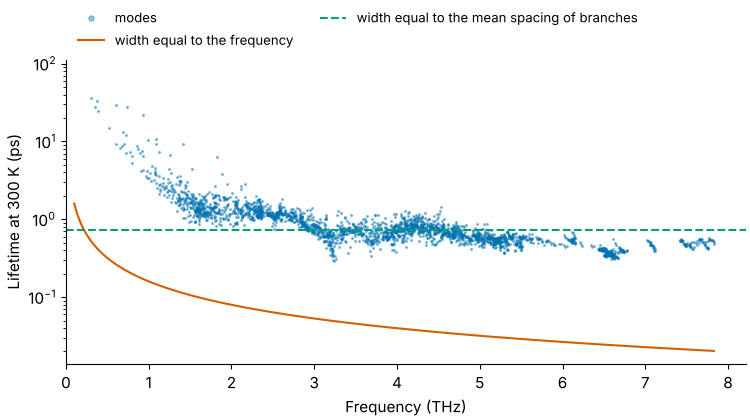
The lifetimes at 300 K of 2,500 modes of F1, picked at random from the mesh's distinct wave vectors. Modes below the dashed line overlap their neighbours, as do some above it where branches crowd. Below the solid line a mode would hardly oscillate, and none of those drawn lies there.

#### The conductivity

Conductivities are in W/(m K). x, y and z are the Cartesian axes in which the conventional cell's unit vectors are a = (1.000, 0.000, 0.000), b = (0.000, 1.000, 0.000), c = (0.000, 0.000, 1.000).

| T (K) | xx | yy | zz | yz | xz | xy | Mean as particles | Mean between branches | Mean in total | Width ÷ frequency, capped at 100%, mean by heat capacity |
| --- | --- | --- | --- | --- | --- | --- | --- | --- | --- | --- |
| 50 | 5.493 | 5.493 | 7.497 | 0.000 | 0.000 | 0.000 | 6.085 | 0.076 | 6.161 | 0.7% |
| 100 | 2.226 | 2.226 | 3.239 | 0.000 | 0.000 | 0.000 | 2.339 | 0.225 | 2.564 | 1.8% |
| 150 | 1.513 | 1.513 | 2.333 | 0.000 | 0.000 | 0.000 | 1.491 | 0.295 | 1.786 | 2.8% |
| 200 | 1.197 | 1.197 | 1.905 | 0.000 | 0.000 | 0.000 | 1.105 | 0.328 | 1.433 | 3.8% |
| 300 | 0.899 | 0.899 | 1.466 | 0.000 | 0.000 | 0.000 | 0.732 | 0.356 | 1.088 | 5.8% |
| 400 | 0.754 | 0.754 | 1.235 | 0.000 | 0.000 | 0.000 | 0.548 | 0.366 | 0.914 | 7.7% |
| 500 | 0.667 | 0.667 | 1.088 | 0.000 | 0.000 | 0.000 | 0.438 | 0.369 | 0.807 | 9.7% |
| 600 | 0.608 | 0.608 | 0.986 | 0.000 | 0.000 | 0.000 | 0.365 | 0.369 | 0.734 | 11.6% |
| 750 | 0.548 | 0.548 | 0.877 | 0.000 | 0.000 | 0.000 | 0.292 | 0.366 | 0.658 | 14.5% |
| 900 | 0.507 | 0.507 | 0.800 | 0.000 | 0.000 | 0.000 | 0.243 | 0.361 | 0.604 | 17.4% |

At 300 K the principal values are 0.899, 0.899 and 1.47, and the terms between branches give 33% of the mean. From 300 to 600 K the mean goes as T to the power −0.57, where particles with a classical heat capacity would give −1. The value at 50 K hangs on few modes, and is the least sure.

With the heat capacity C, the mean conductivity gives the diffusivity κ/C, which sets how fast a change of temperature spreads, and the effusivity √(κC), which sets how much heat a surface takes up.

| T (K) | κ (W/(m K)) | C (MJ/(m³ K)) | Diffusivity (mm²/s) | Effusivity (W √s/(m² K)) |
| --- | --- | --- | --- | --- |
| 100 | 2.56 | 1.90 | 1.35 | 2210 |
| 300 | 1.09 | 2.46 | 0.442 | 1640 |
| 600 | 0.734 | 2.53 | 0.290 | 1360 |

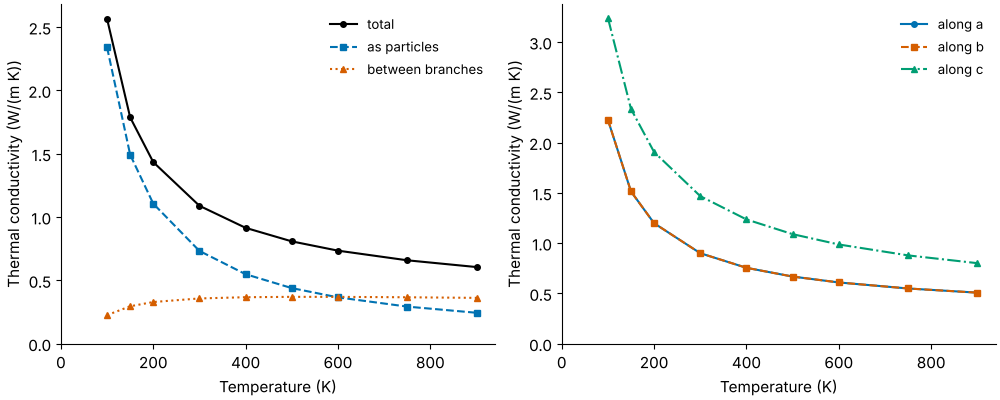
The lattice's thermal conductivity of F1, from the first run (on a mesh, with Lorentzian lines), as the mean over directions with its two parts (left), and in total along the conventional cell's axes (right).

#### Which phonons carry it

| Frequency (THz) | Particle conductivity at 300 K (mW/(m K)) |
| --- | --- |
| 0.00 to 0.39 | 36.0 |
| 0.39 to 0.78 | 153.7 |
| 0.78 to 1.17 | 199.3 |
| 1.17 to 1.57 | 113.7 |
| 1.57 to 1.96 | 57.1 |
| 1.96 to 2.35 | 30.3 |
| 2.35 to 2.74 | 15.8 |
| 2.74 to 3.13 | 14.1 |
| 3.13 to 3.52 | 11.0 |
| 3.52 to 3.91 | 14.2 |
| 3.91 to 4.31 | 16.8 |
| 4.31 to 4.70 | 13.5 |
| 4.70 to 5.09 | 9.4 |
| 5.09 to 5.48 | 5.0 |
| 5.48 to 5.87 | 12.3 |
| 5.87 to 6.26 | 1.9 |
| 6.26 to 6.65 | 2.9 |
| 6.65 to 7.05 | 8.3 |
| 7.05 to 7.44 | 9.6 |
| 7.44 to 7.83 | 6.7 |

| Mean free path up to (nm) | Share of the particle conductivity |
| --- | --- |
| 0.24 | 1.3% |
| 0.48 | 8.1% |
| 0.96 | 20.6% |
| 1.9 | 25.6% |
| 3.9 | 31.2% |
| 7.7 | 42.0% |
| 15 | 56.0% |
| 31 | 69.1% |
| 62 | 85.0% |

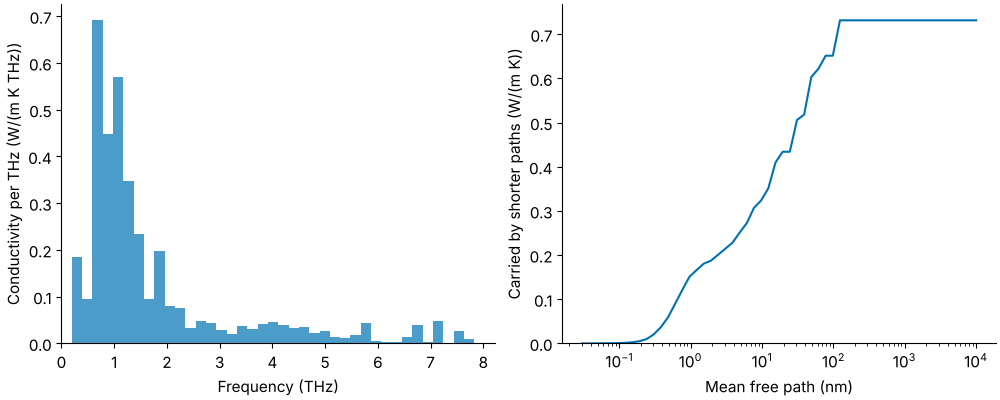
Which phonons of F1 carry the particle part of the conductivity at 300 K, by frequency (left) and accumulated over mean free path (right). Half of it comes from under 1.1 THz, and half from paths shorter than 13 nm.

Walls a distance L apart add a rate of about v/L to each mode. This is the mean conductivity with them, taking the terms between branches as unchanged, beside that of an isotopically pure crystal.

| T (K) | Large crystal | L = 10 nm | L = 30 nm | L = 100 nm | L = 1,000 nm | No isotopes |
| --- | --- | --- | --- | --- | --- | --- |
| 100 | 2.56 | 0.896 | 1.25 | 1.70 | 2.36 | 2.59 |
| 300 | 1.09 | 0.723 | 0.845 | 0.964 | 1.07 | 1.09 |
| 600 | 0.734 | 0.593 | 0.651 | 0.697 | 0.729 | 0.735 |

#### Convergence

At 300 K, as means over directions in W/(m K):

| Run | Wave vectors | Range of the constants (Å) | As particles | Between branches | Total |
| --- | --- | --- | --- | --- | --- |
| Main | 810 | 5.39 | 0.732 | 0.356 | 1.088 |
| Coarser mesh | 288 | 5.39 | 0.658 | 0.368 | 1.026 |
| Coarser mesh and shorter range | 288 | 4.44 | 0.635 | 0.370 | 1.005 |

The runs' differences give an error bar on the mean at 300 K. Where the finer mesh gives more, what a mesh misses is taken to go as its spacing.

| Source | Arithmetic | Change (W/(m K)) |
| --- | --- | --- |
| Mesh, carried on to an endless one | (1.088 − 1.026)/(∛(810/288) − 1) | 0.151 |
| Range of the constants | 1.005 − 1.026 | −0.021 |

The root of the sum of their squares is 0.152 W/(m K).

A finite mesh misses the longest sound waves, and relaxation times treat collisions that keep the crystal momentum as if they resisted the flow. Both tend to make the value too low, and leaving out four-phonon scattering and defects makes it too high.

### The polymorph's values

At 300 K the mean is 1.09 ± 0.15 W/(m K). That bar is the mean's alone, and covers the mesh and the range of the third-order constants, but those constants weren't tested against DFT for F1. It doesn't cover the harmonic supercell's size, four-phonon scattering, the shift of frequencies with temperature or defects, which may matter more.

At 300 K F1 conducts 0.899, 0.899 and 1.47 W/(m K) along its conventional axes a, b and c. Half of its particle part comes from mean free paths under 13 nm, and grains of 30 nm would bring the mean down to 0.845 W/(m K).

This is the lattice's part alone. If it is a metal, as in the DFT that relaxed it, the electrons carry heat too and scatter the phonons, and both are left out. In F1 47% of the rms force at 600 K isn't harmonic, so its values at that temperature and above are rough. The values are for a perfect crystal, and assume that the phase survives at each temperature.



Further known sources of error: the mesh of k-points or wave vectors.

## Inelastic neutron scattering of polymorph F1

The phonons here are calculated in the learned interatomic potential that was used for the structure search.

A neutron that creates a phonon loses that phonon's energy, so the scattering at each momentum transfer Q maps the spectrum. For one mode of angular frequency ω and eigenvector e, the strength is |Σ b·exp(−Q·U·Q/2)·(Q·e)/√m|²·(n + 1)·ħ/(2ω). Σ runs over the primitive cell's N atoms, b is the natural element's coherent scattering length in pymatgen's table, U the atom's mean square displacement, m its mass and n the mode's occupation. The dynamical matrix is taken at Q with the atoms' positions in its phases, so e already holds the phase factor through which the atoms interfere. S(Q, E) is the sum of the strengths in an energy bin, averaged over the directions of Q, and divided by N and by the bin's width. Modes under 0.1 THz are left out.

Polymorph F1's values are those of ordering F1-1 (I422, 12 atoms) alone. It stands for 97% of the weight at 300 K, which is its own and that of any other orderings that weren't calculated and are assigned to it. It is periodic, so disorder among the sites isn't included.

### Polymorph F1

The phonons are the learned potential's, from a supercell of 360 atoms. In each of 40 shells of Q, 0.25 1/Å thick, 100 vectors were drawn at random. The table gives S(Q, E) in thousandths of fm² per meV and atom, averaged over ranges of Q in 1/Å. Empty rows are skipped. Below the optical modes the scattering comes from few of the vectors, and is the least sure. Warming fills the low modes, but its thermal factor also weakens every one-phonon line, so the warm spectrum can lie under the cold one at high energies.

| Energy (meV) | 20 K, Q 0 to 2 | 20 K, Q 2 to 4 | 20 K, Q 4 to 6 | 20 K, Q 6 to 8 | 20 K, Q 8 to 10 | 300 K, Q 2 to 10 |
| --- | --- | --- | --- | --- | --- | --- |
| 0.0 to 0.8 | 0.0 | 0.0 | 0.0 | 0.0 | 0.0 | 0.0 |
| 0.8 to 1.7 | 0.1 | 4.4 | 1.5 | 4.9 | 39.2 | 63.8 |
| 1.7 to 2.5 | 0.1 | 6.4 | 41.3 | 13.4 | 37.9 | 136.5 |
| 2.5 to 3.4 | 0.1 | 16.1 | 34.2 | 52.0 | 74.5 | 185.7 |
| 3.4 to 4.2 | 0.2 | 18.3 | 43.6 | 90.1 | 142.6 | 256.0 |
| 4.2 to 5.0 | 0.4 | 33.9 | 77.8 | 176.9 | 211.1 | 380.7 |
| 5.0 to 5.9 | 1.2 | 77.6 | 174.4 | 323.4 | 476.1 | 693.7 |
| 5.9 to 6.7 | 2.9 | 123.1 | 324.9 | 539.9 | 817.4 | 1046.2 |
| 6.7 to 7.6 | 2.7 | 94.3 | 244.7 | 429.4 | 647.1 | 748.6 |
| 7.6 to 8.4 | 1.4 | 48.0 | 130.4 | 223.5 | 346.3 | 362.8 |
| 8.4 to 9.3 | 2.6 | 62.2 | 165.4 | 276.1 | 423.8 | 418.7 |
| 9.3 to 10.1 | 3.0 | 72.1 | 190.6 | 348.3 | 467.8 | 465.3 |
| 10.1 to 10.9 | 2.8 | 65.1 | 185.8 | 311.0 | 500.8 | 428.5 |
| 10.9 to 11.8 | 2.4 | 44.4 | 122.6 | 194.0 | 317.2 | 262.2 |
| 11.8 to 12.6 | 3.0 | 50.7 | 132.3 | 239.3 | 352.6 | 287.3 |
| 12.6 to 13.5 | 3.6 | 50.4 | 127.2 | 235.8 | 372.0 | 271.7 |
| 13.5 to 14.3 | 2.3 | 30.5 | 82.9 | 147.9 | 225.1 | 160.7 |
| 14.3 to 15.1 | 3.2 | 33.2 | 93.2 | 165.7 | 249.8 | 173.7 |
| 15.1 to 16.0 | 3.8 | 35.3 | 95.7 | 165.2 | 264.5 | 172.5 |
| 16.0 to 16.8 | 6.3 | 41.6 | 115.8 | 208.4 | 319.9 | 202.8 |
| 16.8 to 17.7 | 7.9 | 52.4 | 123.9 | 236.7 | 363.7 | 224.4 |
| 17.7 to 18.5 | 7.8 | 38.0 | 101.6 | 185.2 | 288.8 | 169.5 |
| 18.5 to 19.4 | 8.3 | 35.3 | 88.6 | 175.8 | 278.9 | 152.9 |
| 19.4 to 20.2 | 8.8 | 32.2 | 84.6 | 166.9 | 233.8 | 134.8 |
| 20.2 to 21.0 | 8.6 | 28.0 | 71.8 | 140.5 | 204.3 | 110.5 |
| 21.0 to 21.9 | 11.9 | 35.8 | 89.9 | 179.8 | 268.9 | 139.5 |
| 21.9 to 22.7 | 7.4 | 30.2 | 65.9 | 120.1 | 199.9 | 97.5 |
| 22.7 to 23.6 | 3.1 | 11.2 | 27.0 | 55.6 | 84.2 | 41.9 |
| 23.6 to 24.4 | 0.9 | 4.2 | 11.6 | 18.5 | 27.1 | 15.0 |
| 24.4 to 25.2 | 0.8 | 3.0 | 7.0 | 16.0 | 20.0 | 11.2 |
| 25.2 to 26.1 | 0.4 | 1.5 | 3.5 | 6.1 | 7.3 | 4.5 |
| 26.1 to 26.9 | 1.8 | 5.6 | 14.1 | 28.2 | 45.0 | 21.9 |
| 26.9 to 27.8 | 4.1 | 9.1 | 30.6 | 56.7 | 87.9 | 43.5 |
| 27.8 to 28.6 | 0.5 | 2.0 | 6.0 | 9.5 | 15.7 | 7.4 |
| 28.6 to 29.5 | 0.7 | 1.9 | 4.4 | 8.8 | 17.2 | 7.0 |
| 29.5 to 30.3 | 0.4 | 0.6 | 2.7 | 6.5 | 8.0 | 3.8 |
| 30.3 to 31.1 | 1.0 | 2.3 | 6.8 | 15.6 | 21.4 | 9.8 |
| 31.1 to 32.0 | 1.2 | 3.4 | 9.3 | 23.1 | 31.4 | 13.9 |
| 32.0 to 32.8 | 0.5 | 1.2 | 3.4 | 9.0 | 13.0 | 5.4 |

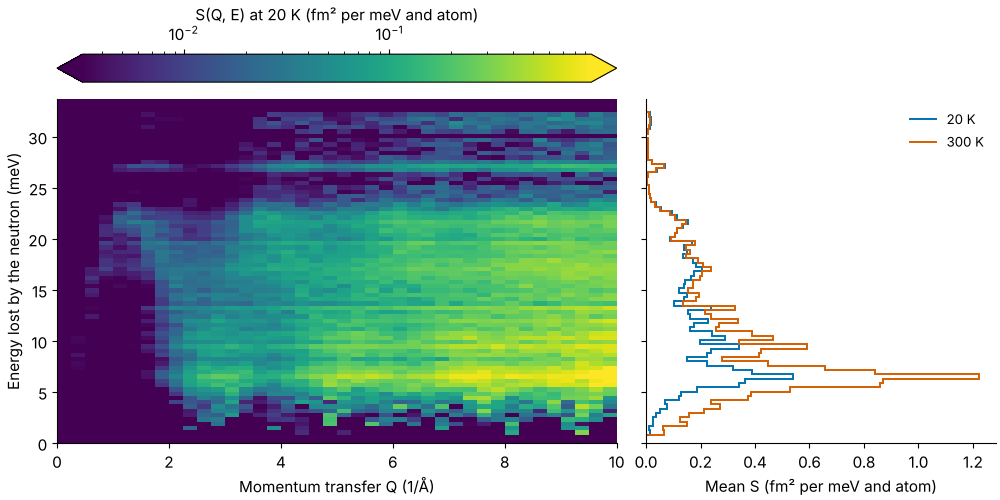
The coherent one-phonon scattering by a powder of F1 at 20 K (left, on a logarithmic scale), and its mean over Q from 2 to 10 1/Å at two temperatures (right). The speckle comes from sampling 100 vectors in each shell of Q.

These are the peaks of the mean spectrum at 20 K. A peak is a bin, 0.42 meV wide, that stands over three combined standard errors above the dip between it and any higher one. The search starts after the first bin that lies wholly above 0.1 THz, and at most the ten highest are listed.

| Energy (meV) | THz | S (fm² per meV and atom) | Standard error of S over ten batches of directions |
| --- | --- | --- | --- |
| 6.5 | 1.58 | 0.5377 | ±0.0141 |
| 9.5 | 2.29 | 0.3400 | ±0.0061 |
| 10.3 | 2.49 | 0.2881 | ±0.0104 |
| 12.0 | 2.90 | 0.2268 | ±0.0082 |
| 13.3 | 3.21 | 0.2381 | ±0.0049 |
| 14.5 | 3.51 | 0.1494 | ±0.0060 |
| 17.0 | 4.12 | 0.2039 | ±0.0054 |
| 19.6 | 4.73 | 0.1695 | ±0.0033 |
| 21.7 | 5.24 | 0.1530 | ±0.0032 |
| 27.1 | 6.56 | 0.0700 | ±0.0012 |

### Limits

As a test, six supercells were drawn from the harmonic phonons' own distribution of displacements, with zero-point motion. This is the rms force that the harmonic constants miss in them, as a share of the whole, at the first of 100, 300 and 600 K where it passes 40%. A large share need not shift an element's mean frequency much.

| T (K) | All atoms of F1 | Co | Zn | Ga |
| --- | --- | --- | --- | --- |
| 600 | 47% | 39% | 46% | 48% |

The bars cover the sampling alone. Incoherent scattering, absorption, scattering by several phonons and the modes' widths are left out, as is which Q and E an instrument can reach. In F1 47% of the rms force at 600 K isn't harmonic, so its values at that temperature and above are rough.

## Powder patterns and thermal motion of polymorph F1

DFT here is VASP in r²SCAN+rVV10.

The phonons here are calculated in the learned interatomic potential that was used for the structure search.

A powder pattern is how a laboratory would recognise the phase. The lines' places follow from the cell by Bragg's law, λ = 2d sin θ, and their strengths from the structure factor F = Σ f·exp(−2π² g·U·g)·exp(2πi g·r), summed over the atoms. Here g is the reciprocal vector of length 1/d, r an atom's place, U its tensor of mean square displacements, and f its scattering strength. For X-rays f starts at the atomic number and falls with sin θ/λ, and for neutrons it's a fixed length, which doesn't grow with the atomic number. Both come from standard tables for neutral, natural atoms. The wavelength is set to λ = 1.5406 Å (copper Kα₁) throughout.

Polymorph F1's values are those of ordering F1-1 (I422, 12 atoms) alone. It stands for 97% of the weight at 300 K, which is its own and that of any other orderings that weren't calculated and are assigned to it. It is periodic, so disorder among the sites isn't included.

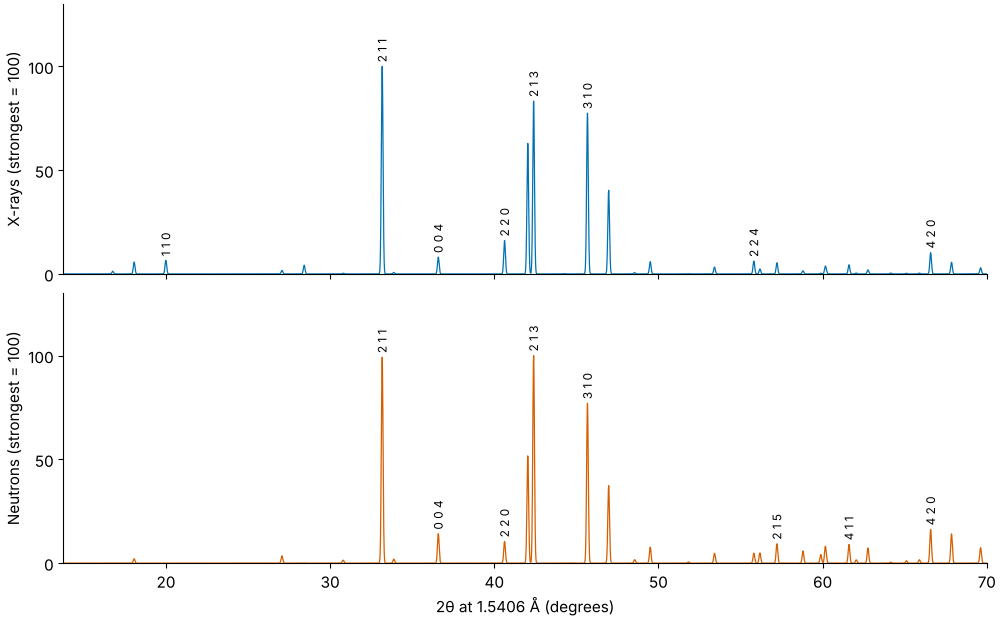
The calculated powder pattern of F1, for X-rays (top) and neutrons (bottom). Lines are given a full width of 0.12°, and some strong peaks are labelled, in the conventional cell of F1, by the reflection that adds the most at their top.

### Polymorph F1

DFT's static cell, in I422, has a = 6.229, b = 6.229 and c = 9.759 Å, with α = 90.0°, β = 90.0° and γ = 90.0°. The thermal strain comes from the learned potential's phonons in twelve strained cells. To first order it is the elastic compliance times Σ E·γ/V, where E is a mode's energy with its zero-point part, γ its Grüneisen tensor and V the volume. At 300 K that gives 0.76%, 0.76% and 0.58% along a, b and c. The cell then has a = 6.276, b = 6.276 and c = 9.816 Å, with α = 90.0°, β = 90.0° and γ = 90.0°, which is 2.1% larger in volume. The fractional coordinates are left as DFT's.

#### Thermal motion

An atom of mass m has U = Σ E·e·e*/(m·ω²), averaged over the mesh's wave vectors and summed over the branches, where E is a mode's energy with its zero-point part and e the atom's part of its eigenvector. These come from the learned potential's harmonic phonons, on a mesh of 10×10×12. A finite mesh misses a little of the longest waves' motion. At 300 K the distinct sites have the following, in Å², with B = 8π²U for the mean.

| Element and Wyckoff letter | x | y | z | Least U | Middle | Greatest | Mean U | B |
| --- | --- | --- | --- | --- | --- | --- | --- | --- |
| Co b | 0.0000 | 0.0000 | 0.5000 | 0.0066 | 0.0066 | 0.0071 | 0.0068 | 0.54 |
| Zn e | 0.5000 | 0.5000 | 0.7470 | 0.0081 | 0.0218 | 0.0218 | 0.0172 | 1.36 |
| Zn a | 0.5000 | 0.5000 | 0.5000 | 0.0086 | 0.0120 | 0.0120 | 0.0109 | 0.86 |
| Ga k | 0.6635 | 0.8636 | 0.6115 | 0.0096 | 0.0144 | 0.0162 | 0.0134 | 1.06 |

| T (K) | Mean U of Co | Mean U of Zn | Mean U of Ga |
| --- | --- | --- | --- |
| 0 | 0.0017 | 0.0026 | 0.0024 |
| 100 | 0.0028 | 0.0056 | 0.0050 |
| 200 | 0.0047 | 0.0102 | 0.0091 |
| 300 | 0.0068 | 0.0151 | 0.0134 |
| 400 | 0.0089 | 0.0200 | 0.0178 |
| 600 | 0.0133 | 0.0299 | 0.0266 |
| 900 | 0.0198 | 0.0448 | 0.0398 |

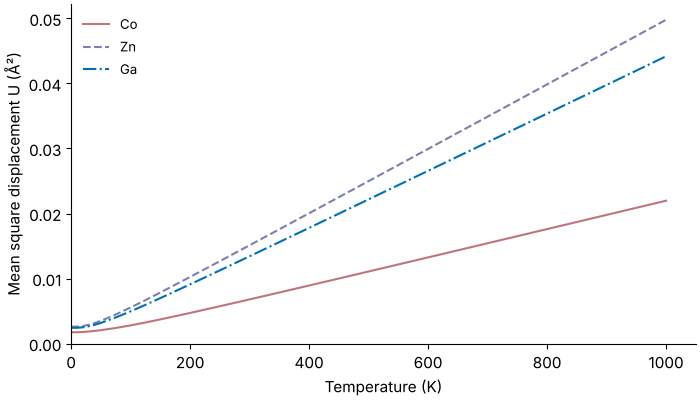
The harmonic mean square displacement along one direction in F1, averaged over directions and over each element's atoms. What remains at 0 K is zero-point motion.

#### The strongest X-ray line, worked through

For 2 1 1, d = 2.6987 Å, so 2θ = 33.17° and sin θ/λ = 0.1853 per Å. Each element's sum is over its atoms in the calculated cell of 12, and holds their phases and thermal factors.

| Element | f (electrons) | Sum, real part | Imaginary part |
| --- | --- | --- | --- |
| Co | 21.61 | −0.982 | 0.000 |
| Zn | 24.81 | 1.004 | 0.000 |
| Ga | 25.45 | 0.680 | −3.765 |

Adding f times each sum gives |F| = 98.1 electrons. The line's strength is |F|² times the number of equivalent reflections, 16, times the Lorentz and polarisation factor (1 + cos²2θ)/(sin²θ·cos θ) = 21.8. Neutrons have the same form without the factor 1 + cos²2θ.

#### Lines

From 2θ = 3.1° to 70°, 31 distinct reflections reach 1% of the strongest for X-rays or for neutrons. Reflections that overlap are listed apart.

| h k l | d (Å) | 2θ (°) | Equivalents | X-ray F (electrons) | X-ray strength (strongest = 100) | Neutron F (fm) | Neutron strength (strongest = 100) |
| --- | --- | --- | --- | --- | --- | --- | --- |
| 1 0 1 | 5.2878 | 16.75 | 8 | 7.7 | 1.3 | 0.4 | 0.0 |
| 0 0 2 | 4.9081 | 18.06 | 2 | 35.1 | 5.8 | 6.6 | 2.1 |
| 1 1 0 | 4.4380 | 19.99 | 4 | 29.4 | 6.5 | 0.4 | 0.0 |
| 1 1 2 | 3.2918 | 27.07 | 8 | 14.5 | 1.7 | 6.3 | 3.5 |
| 2 0 0 | 3.1382 | 28.42 | 4 | 34.0 | 4.2 | 1.6 | 0.1 |
| 1 0 3 | 2.9014 | 30.79 | 8 | 7.6 | 0.3 | 4.5 | 1.4 |
| 2 1 1 | 2.6987 | 33.17 | 16 | 98.1 | 100.0 | 28.6 | 99.2 |
| 2 0 2 | 2.6439 | 33.88 | 8 | 12.0 | 0.7 | 5.8 | 1.9 |
| 0 0 4 | 2.4541 | 36.59 | 2 | 87.8 | 8.1 | 33.5 | 14.2 |
| 2 2 0 | 2.2190 | 40.62 | 4 | 98.3 | 16.1 | 22.4 | 10.4 |
| 1 1 4 | 2.1476 | 42.04 | 8 | 142.8 | 62.9 | 36.3 | 51.7 |
| 2 1 3 | 2.1304 | 42.39 | 16 | 117.3 | 83.3 | 35.9 | 100.0 |
| 3 1 0 | 1.9847 | 45.67 | 8 | 174.0 | 77.5 | 47.6 | 77.0 |
| 2 0 4 | 1.9331 | 46.97 | 8 | 129.6 | 40.3 | 33.9 | 37.3 |
| 1 0 5 | 1.8737 | 48.55 | 8 | 17.1 | 0.7 | 7.4 | 1.7 |
| 3 1 2 | 1.8400 | 49.50 | 16 | 37.3 | 5.9 | 11.4 | 7.7 |
| 3 2 1 | 1.7140 | 53.41 | 16 | 30.4 | 3.3 | 9.5 | 4.7 |
| 2 2 4 | 1.6459 | 55.81 | 8 | 61.8 | 6.2 | 14.1 | 4.8 |
| 0 0 6 | 1.6360 | 56.18 | 2 | 77.5 | 2.4 | 28.6 | 4.9 |
| 2 1 5 | 1.6088 | 57.22 | 16 | 41.9 | 5.4 | 14.1 | 9.3 |
| 4 0 0 | 1.5691 | 58.80 | 4 | 46.1 | 1.5 | 22.8 | 5.9 |
| 3 1 4 | 1.5432 | 59.89 | 16 | 11.4 | 0.4 | 9.8 | 4.2 |
| 3 2 3 | 1.5368 | 60.16 | 16 | 36.0 | 3.6 | 13.5 | 7.9 |
| 4 1 1 | 1.5043 | 61.61 | 16 | 41.2 | 4.4 | 14.7 | 9.0 |
| 4 0 2 | 1.4946 | 62.05 | 8 | 18.1 | 0.4 | 8.7 | 1.6 |
| 3 3 0 | 1.4793 | 62.76 | 4 | 56.0 | 2.0 | 26.8 | 7.3 |
| 3 0 5 | 1.4316 | 65.10 | 8 | 16.1 | 0.3 | 7.7 | 1.2 |
| 3 3 2 | 1.4164 | 65.89 | 8 | 19.1 | 0.4 | 9.3 | 1.6 |
| 4 2 0 | 1.4034 | 66.58 | 8 | 96.7 | 10.3 | 29.4 | 16.2 |
| 4 1 3 | 1.3802 | 67.85 | 16 | 51.7 | 5.6 | 19.7 | 14.1 |
| 4 2 2 | 1.3493 | 69.62 | 16 | 38.9 | 3.0 | 14.5 | 7.5 |

### Limits

As a test, six supercells were drawn from the harmonic phonons' own distribution of displacements, with zero-point motion. This is the rms force that the harmonic constants miss in them, as a share of the whole, at the first of 100, 300 and 600 K where it passes 40%. A large share need not shift an element's mean frequency much.

| T (K) | All atoms of F1 | Co | Zn | Ga |
| --- | --- | --- | --- | --- |
| 600 | 47% | 39% | 46% | 48% |

Texture, absorption, anomalous scattering and diffuse scattering are left out. Each ordering is periodic, so lines that come only from its order would be weaker, broader or absent in a disordered sample. In F1 47% of the rms force at 600 K isn't harmonic, so its values at that temperature and above are rough. Fluorescence from Co would raise the background at this wavelength (copper Kα₁).

## Local structure and the atoms' vibrations of polymorph F1

The phonons here are calculated in the learned interatomic potential that was used for the structure search.

Total scattering and X-ray absorption fine structure see distances between atoms, blurred by vibration. Neighbours tend to move together, so the blur is less than their separate motions would give. For two atoms joined by the unit vector d, the mean square relative displacement is σ² = d·U₁·d + d·U₂·d − 2⟨(d·u₁)(d·u₂)⟩, where U is an atom's own mean square displacement and the last term is summed over all the phonons with their phases.

Polymorph F1's values are those of ordering F1-1 (I422, 12 atoms) alone. It stands for 97% of the weight at 300 K, which is its own and that of any other orderings that weren't calculated and are assigned to it. It is periodic, so disorder among the sites isn't included.

### Polymorph F1

The phonons are the learned potential's, from a supercell of 360 atoms and a mesh of 10×10×12 wave vectors. Distances are those of its static structure, with no thermal expansion.

#### Near contacts

Each row is a set of contacts that symmetry makes equal, in the first shell of its two elements. Two elements are listed if their shortest distance is within 1.25 times the larger of their nearest-neighbour distances. A shell ends at the widest gap in their distances that begins within 1.35 times the shortest. σ² is in Å². The last column is the share of the two atoms' separate motion at 300 K that their moving together removes.

| Pair | Length (Å) | In the primitive cell | σ² at 20 K | σ² at 100 K | σ² at 200 K | σ² at 300 K | σ² at 450 K | σ² at 600 K | Correlation |
| --- | --- | --- | --- | --- | --- | --- | --- | --- | --- |
| Zn–Co | 2.528 | 2 | 0.0028 | 0.0034 | 0.0052 | 0.0073 | 0.0106 | 0.0140 | 52% |
| Ga–Co | 2.532 | 8 | 0.0030 | 0.0039 | 0.0062 | 0.0088 | 0.0128 | 0.0169 | 47% |
| Zn–Zn | 2.464 | 2 | 0.0025 | 0.0029 | 0.0043 | 0.0060 | 0.0086 | 0.0113 | 64% |
| Zn–Ga | 2.669 | 8 | 0.0035 | 0.0048 | 0.0080 | 0.0116 | 0.0170 | 0.0225 | 63% |
| Zn–Ga | 2.729 | 8 | 0.0039 | 0.0062 | 0.0107 | 0.0156 | 0.0230 | 0.0305 | 39% |
| Zn–Ga | 2.825 | 8 | 0.0046 | 0.0082 | 0.0148 | 0.0216 | 0.0321 | 0.0427 | 28% |
| Ga–Ga | 2.662 | 4 | 0.0035 | 0.0050 | 0.0084 | 0.0122 | 0.0179 | 0.0238 | 60% |
| Ga–Ga | 2.754 | 4 | 0.0037 | 0.0057 | 0.0098 | 0.0143 | 0.0211 | 0.0280 | 47% |
| Ga–Ga | 2.823 | 4 | 0.0036 | 0.0052 | 0.0089 | 0.0129 | 0.0190 | 0.0252 | 50% |
| Ga–Ga | 2.857 | 4 | 0.0039 | 0.0060 | 0.0105 | 0.0152 | 0.0225 | 0.0298 | 48% |
| Ga–Ga | 3.035 | 4 | 0.0046 | 0.0088 | 0.0159 | 0.0234 | 0.0348 | 0.0463 | 18% |
| Ga–Ga | 3.209 | 8 | 0.0044 | 0.0076 | 0.0136 | 0.0200 | 0.0297 | 0.0394 | 24% |

Where a shell is narrow, a measurement sees its thermal σ² and the static variance of its lengths added together. By kind, and split at any gap of over 0.2 Å, these are:

| Pair | Contacts in the primitive cell | Mean length (Å) | Static variance (Å²) | Thermal σ² at 20 K (Å²) | At 300 K | Range of lengths (Å) | Range of σ² at 300 K |
| --- | --- | --- | --- | --- | --- | --- | --- |
| Zn–Co | 2 | 2.528 | 0.0000 | 0.0028 | 0.0073 | 2.528 to 2.528 | 0.0073 to 0.0073 |
| Ga–Co | 8 | 2.532 | 0.0000 | 0.0030 | 0.0088 | 2.532 to 2.532 | 0.0088 to 0.0088 |
| Zn–Zn | 2 | 2.464 | 0.0000 | 0.0025 | 0.0060 | 2.464 to 2.464 | 0.0060 to 0.0060 |
| Zn–Ga | 24 | 2.741 | 0.0041 | 0.0040 | 0.0163 | 2.669 to 2.825 | 0.0116 to 0.0216 |
| Ga–Ga | 28 | 2.936 | 0.0409 | 0.0040 | 0.0168 | 2.662 to 3.209 | 0.0122 to 0.0234 |

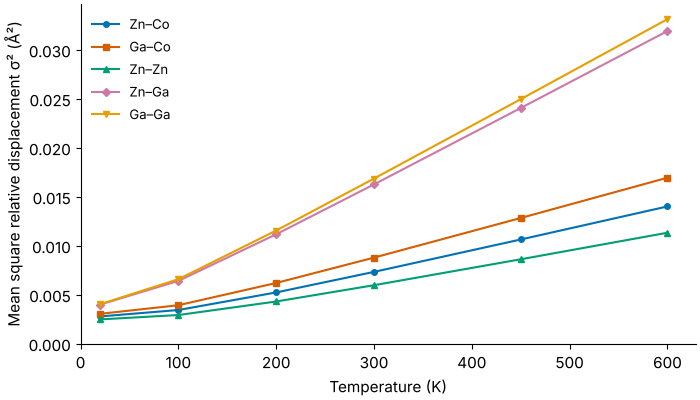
The mean σ² of each kind of near contact in F1. A stiff bond has a small value that rises slowly.

#### Pair distribution

Every pair within 13.5 Å adds a Gaussian of variance σ² at its distance. With ρᵢⱼ(r) the pairs of two elements per Å and per atom, each counted from both of its atoms, ρ the atoms per Å³ and w an element's weight, G(r) = Σ wᵢ·wⱼ·ρᵢⱼ(r)/(⟨w⟩²·r) − 4πr·ρ. Here ρ = 1/16.223. For X-rays w is taken as the atomic number, and for neutrons it is the natural element's scattering length in pymatgen's table. At 300 K, in 1/Å²:

| r (Å) | X-rays | neutrons |
| --- | --- | --- |
| 1.20 | −0.93 | −0.93 |
| 1.30 | −1.01 | −1.01 |
| 1.40 | −1.08 | −1.08 |
| 1.50 | −1.16 | −1.16 |
| 1.60 | −1.24 | −1.24 |
| 1.70 | −1.32 | −1.32 |
| 1.80 | −1.39 | −1.39 |
| 1.90 | −1.47 | −1.47 |
| 2.00 | −1.55 | −1.55 |
| 2.10 | −1.63 | −1.63 |
| 2.20 | −1.70 | −1.70 |
| 2.30 | −1.56 | −1.64 |
| 2.40 | −0.14 | −0.76 |
| 2.50 | 2.61 | 1.23 |
| 2.60 | 4.42 | 3.62 |
| 2.70 | 5.19 | 5.41 |
| 2.80 | 4.25 | 4.80 |
| 2.90 | 2.01 | 2.48 |
| 3.00 | 0.17 | 0.53 |
| 3.10 | −0.53 | −0.18 |
| 3.20 | −0.76 | −0.40 |
| 3.30 | −1.07 | −0.75 |
| 3.40 | −1.32 | −1.04 |
| 3.50 | −1.45 | −1.18 |
| 3.60 | −1.69 | −1.45 |
| 3.70 | −2.03 | −1.85 |
| 3.80 | −2.30 | −2.17 |
| 3.90 | −2.42 | −2.32 |
| 4.00 | −2.13 | −2.06 |
| 4.10 | −0.93 | −0.89 |
| 4.20 | 1.32 | 1.24 |
| 4.30 | 3.59 | 3.21 |
| 4.40 | 4.21 | 3.59 |
| 4.50 | 2.89 | 2.29 |
| 4.60 | 0.84 | 0.43 |
| 4.70 | −0.72 | −0.82 |
| 4.80 | −1.25 | −1.17 |
| 4.90 | −0.88 | −0.93 |
| 5.00 | −0.34 | −0.59 |
| 5.10 | −0.27 | −0.41 |
| 5.20 | −0.35 | −0.19 |
| 5.30 | −0.28 | 0.15 |
| 5.40 | −0.15 | 0.30 |
| 5.50 | −0.04 | 0.22 |
| 5.60 | 0.10 | 0.12 |
| 5.70 | 0.21 | 0.08 |
| 5.80 | 0.03 | −0.14 |
| 5.90 | −0.60 | −0.73 |
| 6.00 | −1.43 | −1.42 |
| 6.10 | −1.90 | −1.76 |
| 6.20 | −1.90 | −1.71 |
| 6.30 | −1.74 | −1.52 |
| 6.40 | −0.89 | −0.64 |
| 6.50 | 1.52 | 1.68 |
| 6.60 | 4.49 | 4.48 |
| 6.70 | 5.77 | 5.61 |
| 6.80 | 4.73 | 4.49 |
| 6.90 | 2.47 | 2.26 |
| 7.00 | −0.16 | −0.18 |
| 7.10 | −2.27 | −2.14 |
| 7.20 | −3.13 | −3.05 |
| 7.30 | −2.76 | −2.92 |
| 7.40 | −1.84 | −2.30 |
| 7.50 | −1.17 | −1.77 |
| 7.60 | −1.03 | −1.48 |
| 7.70 | −1.10 | −1.23 |
| 7.80 | −0.95 | −0.74 |
| 7.90 | −0.48 | −0.07 |
| 8.00 | −0.16 | 0.34 |

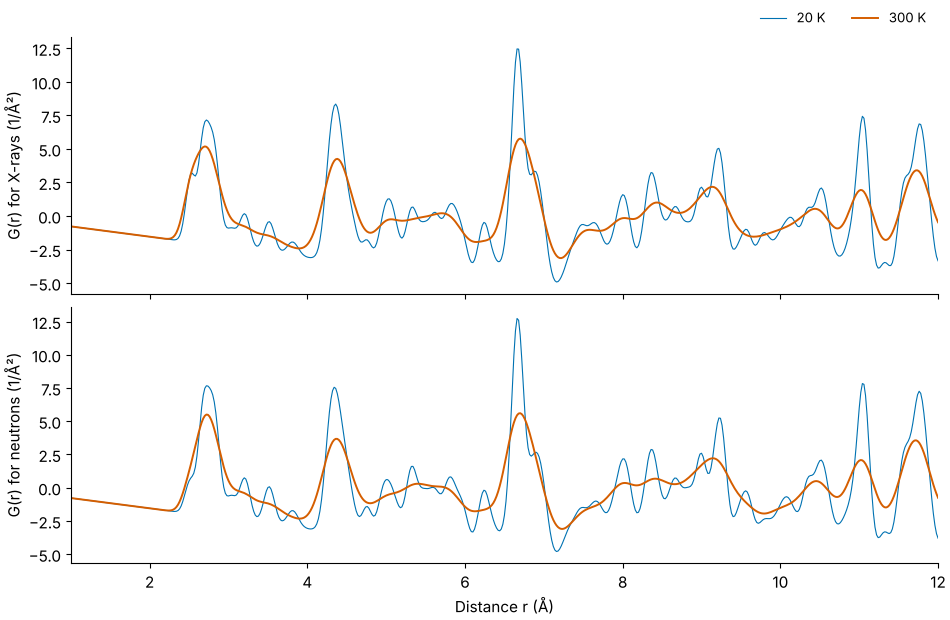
The reduced pair distribution function of F1 at 20 and 300 K, weighted for X-rays and for neutrons. The peaks' widths come from harmonic vibration alone, with no instrument's blur.

#### Kinetic energies and isotopes

An atom's kinetic energy K is half of its share of every mode's energy, and its mean force constant is its mass times its mean square angular frequency. K exceeds the classical 3kT/2 by an amount that, when hot, goes as the force constant over the mass, so among one element's sites the stiffest draws the heavy isotopes most. Modes too soft to count elsewhere are given their classical energy here. For a nominal isotope one unit heavier than the element's mean mass m, whether or not it has one, ln β = (K/kT − 3/2)/(m + 1), to first order in the mass. For the first site below at 300 K that is (41.631/25.852 − 1.5)/(58.93 + 1) = 1.84×10⁻³. Between two phases at equilibrium the difference of their 1000 ln β is the vibrational part of the fractionation, per thousand. In the heaviest elements the nucleus's size matters more.

| Element | Atoms | Nearest neighbour (Å) | K at 20 K (meV) | K at 300 K | K at 600 K | Force constant (N/m) | 1000 ln β at 300 K | At 600 K |
| --- | --- | --- | --- | --- | --- | --- | --- | --- |
| Co | 1 | 2.528 | 17.816 | 41.631 | 79.001 | 136 | 1.84 | 0.47 |
| Zn | 2 | 2.464 | 11.763 | 40.246 | 78.298 | 77 | 0.86 | 0.22 |
| Zn | 1 | 2.464 | 13.157 | 40.481 | 78.416 | 90 | 0.99 | 0.25 |
| Ga | 8 | 2.532 | 11.318 | 40.014 | 78.178 | 69 | 0.68 | 0.17 |

### Limits

As a test, six supercells were drawn from the harmonic phonons' own distribution of displacements, with zero-point motion. This is the rms force that the harmonic constants miss in them, as a share of the whole, at the first of 100, 300 and 600 K where it passes 40%. A large share need not shift an element's mean frequency much.

| T (K) | All atoms of F1 | Co | Zn | Ga |
| --- | --- | --- | --- | --- |
| 600 | 47% | 39% | 46% | 48% |

The motion is harmonic, so the peaks are symmetric. These values have no error bar of their own. In F1 47% of the rms force at 600 K isn't harmonic, so its values at that temperature and above are rough.
